# Simulated properties of NaCr3Cl8O, polymorph S39

The nominal charges in NaCr3Cl8O are Na +1, Cr +3, Cl -1 and O -2. A structure search gave the polymorphs and their orderings their names. “The learned potential” is the interatomic potential of that search. These logs supplement a report on the compound, whose other calculations supply the inputs that aren't derived here.

S39, an ordered state, as relaxed in r²SCAN+rVV10 with no U, in fractional coordinates:
P1; a 5.853, b 6.712, c 14.825, α 84.2, β 89.4, γ 68.1
Na 0.875 0.484 0.414
Na 0.198 0.823 0.083
Cr 0.706 0.631 0.876
Cr 0.157 0.743 0.760
Cr 0.486 0.072 0.435
Cr 0.080 0.969 0.536
Cr 0.400 0.302 0.205
Cr 0.802 0.409 0.103
Cl 0.789 0.734 0.017
Cl 0.244 0.219 0.072
Cl 0.660 0.179 0.558
Cl 0.495 0.747 0.513
Cl 0.927 0.878 0.405
Cl 0.182 0.049 0.679
Cl 0.049 0.651 0.626
Cl 0.480 0.395 0.348
Cl 0.377 0.986 0.294
Cl 0.976 0.517 0.226
Cl 0.814 0.085 0.181
Cl 0.575 0.532 0.746
Cl 0.748 0.934 0.796
Cl 0.698 0.321 0.963
Cl 0.114 0.442 0.844
Cl 0.287 0.842 0.895
O 0.165 0.183 0.473
O 0.482 0.519 0.142
Na has 5 Cl/O at 2.20–2.88 Å; Cr has 6 Cl/O at 1.84–2.48 Å.
By those neighbours, no two Na share an anion; the Cr polyhedra share edges with one another and form sheets. All the bonds between cations and anions together form a three-dimensional network.

A calculation below may use another cell or other axes, or relax the structure again.

## Thermal conductivity of the lattice of polymorph S39

The phonons here are calculated in the learned interatomic potential that was used for the structure search.

Phonons carry heat in two ways. Each mode travels as a particle until it is scattered, which gives κ = Σ c·v·v·τ/V from its heat capacity c, group velocity v and lifetime τ. Where branches lie closer together than their widths, heat also passes between them like a wave. That second part, the coherence, comes from the terms of the Green–Kubo formula that join two different branches at one wave vector, each weighted by a Lorentzian of their difference in frequency with the sum of their widths. It is negligible in simple crystals, but its share grows with temperature, and it can dominate in large or soft cells. Both need the modes' widths, and so the cubic part of the energy.

### Polymorph S39

The structure (26 atoms in the primitive cell) is at rest in the potential, and its harmonic constants come from a supercell of 260 atoms.

#### How anharmonic it is

Six supercells were drawn at each temperature from the harmonic phonons' own distribution of displacements, with zero-point motion and without modes under 0.3 THz. The measure is the rms of the force that the harmonic constants miss, over the rms of the whole force. Perturbation theory is taken here to be rough where that passes 0.4.

| T (K) | All atoms | O | Na | Cl | Cr |
| --- | --- | --- | --- | --- | --- |
| 100 | 0.179 | 0.194 | 0.291 | 0.166 | 0.175 |
| 300 | 0.222 | 0.191 | 0.370 | 0.225 | 0.216 |
| 600 | 0.310 | 0.287 | 0.573 | 0.300 | 0.295 |

#### Third-order force constants

Each atom of the primitive cell was moved by ±0.03 Å along each axis, together with each atom within 6.21 Å of it, in a supercell of 156 atoms. That took 47,880 supercells. From the force F on a third atom, Φ = −[F(+,+) − F(+,−) − F(−,+) + F(−,−)]/(4h²), where h is the step. The constants were kept for the 32,934 ordered sets of three atoms, the first in the primitive cell, that all lie within that range of one another. They should not depend on the order of the three, and averaging over the orders changed them by 0.95%. They should also sum to zero over any one atom, since moving the whole crystal costs nothing. The cut-off breaks that rule slightly, and restoring it changed them by 0.62%.

#### Widths

A mode decays into two others, or merges with one, at a rate given by the golden rule, and its width is that rate over 2π. The sum runs over a mesh of 216 wave vectors, of which 109 are distinct, with tetrahedra for the conservation of energy. Natural isotopes add a width that doesn't depend on temperature. Widths here are full widths in THz, and a lifetime is τ = 1/(2π × width). These are the optical modes at Γ. The rule fails for a mode that is wider than its frequency, and overstates the isotopes' width in a flat branch. No separate long-range electric term is added to the phonons, so the splitting of longitudinal from transverse optical modes is missing at Γ and rough near it.

| Mode | THz | Width at 100 K | 300 K | 600 K | From isotopes | Lifetime at 300 K (ps) |
| --- | --- | --- | --- | --- | --- | --- |
| 4 | 1.24 | 0.0042 | 0.0169 | 0.0351 | 0.0001 | 9.36 |
| 5 | 1.30 | 0.0043 | 0.0171 | 0.0355 | 0.0001 | 9.25 |
| 6 | 1.75 | 0.0058 | 0.0228 | 0.0469 | 0.0002 | 6.95 |
| 7 | 1.80 | 0.0101 | 0.0386 | 0.0793 | 0.0001 | 4.11 |
| 8 | 2.72 | 0.0325 | 0.1165 | 0.2381 | 0.0004 | 1.36 |
| 9 | 2.79 | 0.0321 | 0.1171 | 0.2396 | 0.0005 | 1.35 |
| 10 | 2.97 | 0.0345 | 0.1272 | 0.2606 | 0.0011 | 1.24 |
| 11 | 3.05 | 0.0174 | 0.0661 | 0.1360 | 0.0005 | 2.39 |
| 12 | 3.12 | 0.0200 | 0.0738 | 0.1512 | 0.0004 | 2.14 |
| 13 | 3.27 | 0.0312 | 0.1118 | 0.2287 | 0.0015 | 1.40 |
| 14 | 3.36 | 0.0428 | 0.1614 | 0.3312 | 0.0013 | 0.978 |
| 15 | 3.44 | 0.0366 | 0.1322 | 0.2706 | 0.0017 | 1.19 |
| 16 | 3.49 | 0.0206 | 0.0788 | 0.1622 | 0.0032 | 1.94 |
| 17 | 3.68 | 0.0201 | 0.0757 | 0.1556 | 0.0033 | 2.01 |
| 18 | 3.77 | 0.0287 | 0.1039 | 0.2127 | 0.0017 | 1.51 |
| 19 | 3.86 | 0.0243 | 0.0890 | 0.1826 | 0.0031 | 1.73 |
| 20 | 4.07 | 0.0340 | 0.1184 | 0.2416 | 0.0076 | 1.26 |
| 21 | 4.23 | 0.0348 | 0.1185 | 0.2409 | 0.0047 | 1.29 |
| 22 | 4.34 | 0.0216 | 0.0782 | 0.1600 | 0.0046 | 1.92 |
| 23 | 4.39 | 0.0400 | 0.1328 | 0.2695 | 0.0042 | 1.16 |
| 24 | 4.53 | 0.0349 | 0.1154 | 0.2342 | 0.0068 | 1.30 |
| 25 | 4.66 | 0.0422 | 0.1410 | 0.2862 | 0.0052 | 1.09 |
| 26 | 4.82 | 0.0248 | 0.0856 | 0.1744 | 0.0031 | 1.79 |
| 27 | 4.90 | 0.0265 | 0.0847 | 0.1712 | 0.0046 | 1.78 |
| 28 | 5.03 | 0.0270 | 0.0875 | 0.1772 | 0.0033 | 1.75 |
| 29 | 5.19 | 0.0207 | 0.0654 | 0.1320 | 0.0012 | 2.39 |
| 30 | 5.29 | 0.0194 | 0.0632 | 0.1282 | 0.0049 | 2.34 |
| 31 | 5.36 | 0.0256 | 0.0791 | 0.1592 | 0.0033 | 1.93 |
| 32 | 5.45 | 0.0321 | 0.1004 | 0.2026 | 0.0052 | 1.51 |
| 33 | 5.57 | 0.0383 | 0.1185 | 0.2387 | 0.0025 | 1.32 |
| 34 | 5.79 | 0.0363 | 0.1105 | 0.2220 | 0.0015 | 1.42 |
| 35 | 6.19 | 0.0287 | 0.0855 | 0.1715 | 0.0034 | 1.79 |
| 36 | 6.25 | 0.0881 | 0.2496 | 0.4978 | 0.0013 | 0.634 |
| 37 | 6.37 | 0.1245 | 0.3417 | 0.6786 | 0.0034 | 0.461 |
| 38 | 6.41 | 0.0527 | 0.1486 | 0.2961 | 0.0044 | 1.04 |
| 39 | 6.66 | 0.0231 | 0.0740 | 0.1498 | 0.0542 | 1.24 |
| 40 | 6.74 | 0.0320 | 0.0987 | 0.1993 | 0.0279 | 1.26 |
| 41 | 7.01 | 0.0244 | 0.0800 | 0.1628 | 0.0478 | 1.25 |
| 42 | 7.05 | 0.0244 | 0.0815 | 0.1671 | 0.0261 | 1.48 |
| 43 | 7.22 | 0.0348 | 0.1042 | 0.2101 | 0.0347 | 1.15 |
| 44 | 7.33 | 0.0360 | 0.1050 | 0.2106 | 0.0137 | 1.34 |
| 45 | 7.36 | 0.0387 | 0.1094 | 0.2183 | 0.0255 | 1.18 |
| 46 | 7.44 | 0.0338 | 0.1034 | 0.2084 | 0.0131 | 1.37 |
| 47 | 7.60 | 0.0394 | 0.1136 | 0.2290 | 0.0126 | 1.26 |
| 48 | 7.69 | 0.0368 | 0.1015 | 0.2028 | 0.0200 | 1.31 |
| 49 | 7.78 | 0.0416 | 0.1132 | 0.2253 | 0.0705 | 0.867 |
| 50 | 7.88 | 0.0514 | 0.1379 | 0.2744 | 0.0256 | 0.973 |
| 51 | 7.95 | 0.0445 | 0.1219 | 0.2431 | 0.0136 | 1.17 |
| 52 | 8.01 | 0.0322 | 0.0878 | 0.1743 | 0.0502 | 1.15 |
| 53 | 8.23 | 0.0385 | 0.1024 | 0.2035 | 0.2020 | 0.523 |
| 54 | 8.38 | 0.0482 | 0.1246 | 0.2460 | 0.0000 | 1.28 |
| 55 | 8.50 | 0.0705 | 0.1952 | 0.3951 | 0.0261 | 0.719 |
| 56 | 8.55 | 0.0777 | 0.2180 | 0.4441 | 0.0212 | 0.665 |
| 57 | 8.78 | 0.0336 | 0.0929 | 0.1867 | 0.0186 | 1.43 |
| 58 | 8.88 | 0.0377 | 0.0943 | 0.1854 | 0.0515 | 1.09 |
| 59 | 8.92 | 0.0411 | 0.1098 | 0.2185 | 0.0188 | 1.24 |
| 60 | 9.15 | 0.0395 | 0.0997 | 0.1957 | 0.0559 | 1.02 |
| 61 | 9.29 | 0.0331 | 0.0872 | 0.1737 | 0.0213 | 1.47 |
| 62 | 9.47 | 0.0412 | 0.1396 | 0.2967 | 0.0142 | 1.03 |
| 63 | 9.51 | 0.0339 | 0.1082 | 0.2262 | 0.0029 | 1.43 |
| 64 | 9.66 | 0.0651 | 0.1699 | 0.3399 | 0.0087 | 0.891 |
| 65 | 9.73 | 0.0466 | 0.1243 | 0.2498 | 0.0043 | 1.24 |
| 66 | 9.93 | 0.0442 | 0.1192 | 0.2400 | 0.0142 | 1.19 |
| 67 | 10.15 | 0.0464 | 0.1262 | 0.2553 | 0.0056 | 1.21 |
| 68 | 10.50 | 0.0300 | 0.0757 | 0.1504 | 0.0112 | 1.83 |
| 69 | 10.63 | 0.0372 | 0.0910 | 0.1791 | 0.0117 | 1.55 |
| 70 | 10.81 | 0.0377 | 0.0930 | 0.1834 | 0.0088 | 1.56 |
| 71 | 10.88 | 0.0448 | 0.1037 | 0.2013 | 0.0203 | 1.28 |
| 72 | 11.06 | 0.0491 | 0.1146 | 0.2231 | 0.0105 | 1.27 |
| 73 | 11.25 | 0.0391 | 0.0922 | 0.1802 | 0.0080 | 1.59 |
| 74 | 11.50 | 0.0317 | 0.0772 | 0.1514 | 0.0106 | 1.81 |
| 75 | 17.90 | 0.2423 | 0.3880 | 0.6960 | 0.1062 | 0.322 |
| 76 | 17.92 | 0.1960 | 0.3142 | 0.5636 | 0.1128 | 0.373 |
| 77 | 18.68 | 0.1019 | 0.1594 | 0.2837 | 0.0000 | 0.998 |
| 78 | 18.98 | 0.0662 | 0.1027 | 0.1822 | 0.0255 | 1.24 |

Over the whole mesh at 300 K, with the branches numbered by frequency and the means weighted by heat capacity:

| Branch | Mean THz | Heat capacity (kJ/(m³ K)) | Mean speed (km/s) | Mean width (THz) | Particle conductivity (mW/(m K)) |
| --- | --- | --- | --- | --- | --- |
| 1 | 1.10 | 25.5 | 1.886 | 0.0247 | 306.6 |
| 2 | 1.36 | 25.5 | 1.598 | 0.0277 | 330.7 |
| 3 | 1.54 | 25.4 | 1.514 | 0.0292 | 330.0 |
| 4 | 1.74 | 25.5 | 1.528 | 0.0356 | 205.3 |
| 5 | 1.93 | 25.5 | 1.512 | 0.0358 | 198.0 |
| 6 | 2.13 | 25.4 | 1.338 | 0.0425 | 126.5 |
| 7 | 2.34 | 25.4 | 1.408 | 0.0510 | 98.7 |
| 8 | 2.60 | 25.3 | 1.345 | 0.0685 | 81.7 |
| 9 | 2.75 | 25.3 | 1.093 | 0.0723 | 35.9 |
| 10 | 2.93 | 25.2 | 0.547 | 0.1069 | 6.7 |
| 11 | 3.05 | 25.2 | 0.472 | 0.1068 | 6.3 |
| 12 | 3.18 | 25.1 | 0.480 | 0.1248 | 5.1 |
| 13 | 3.30 | 25.1 | 0.519 | 0.1216 | 6.1 |
| 14 | 3.42 | 25.0 | 0.515 | 0.0905 | 6.0 |
| 15 | 3.53 | 25.0 | 0.487 | 0.0905 | 5.3 |
| 16 | 3.62 | 25.0 | 0.590 | 0.1014 | 6.6 |
| 17 | 3.75 | 24.9 | 0.595 | 0.1059 | 7.0 |
| 18 | 3.88 | 24.9 | 0.561 | 0.0945 | 7.8 |
| 19 | 3.99 | 24.8 | 0.604 | 0.0928 | 9.1 |
| 20 | 4.08 | 24.8 | 0.457 | 0.0978 | 5.0 |
| 21 | 4.17 | 24.7 | 0.507 | 0.0905 | 5.8 |
| 22 | 4.26 | 24.7 | 0.499 | 0.0832 | 5.9 |
| 23 | 4.35 | 24.7 | 0.435 | 0.0907 | 3.9 |
| 24 | 4.44 | 24.6 | 0.462 | 0.1036 | 4.0 |
| 25 | 4.54 | 24.6 | 0.450 | 0.1296 | 2.7 |
| 26 | 4.64 | 24.5 | 0.568 | 0.1424 | 4.3 |
| 27 | 4.74 | 24.5 | 0.671 | 0.1476 | 5.9 |
| 28 | 4.86 | 24.4 | 0.627 | 0.1247 | 5.8 |
| 29 | 4.98 | 24.4 | 0.667 | 0.1199 | 7.0 |
| 30 | 5.15 | 24.3 | 0.740 | 0.1010 | 9.2 |
| 31 | 5.30 | 24.2 | 0.617 | 0.0985 | 7.2 |
| 32 | 5.43 | 24.1 | 0.603 | 0.0818 | 9.0 |
| 33 | 5.56 | 24.1 | 0.624 | 0.0886 | 7.2 |
| 34 | 5.78 | 23.9 | 0.917 | 0.0993 | 14.0 |
| 35 | 5.93 | 23.8 | 0.757 | 0.1030 | 8.5 |
| 36 | 6.07 | 23.8 | 0.602 | 0.1254 | 4.8 |
| 37 | 6.22 | 23.7 | 0.718 | 0.1413 | 6.4 |
| 38 | 6.42 | 23.5 | 0.533 | 0.1630 | 2.9 |
| 39 | 6.63 | 23.4 | 0.285 | 0.2062 | 0.7 |
| 40 | 6.71 | 23.4 | 0.269 | 0.2184 | 0.7 |
| 41 | 6.97 | 23.2 | 0.150 | 0.1483 | 0.2 |
| 42 | 7.09 | 23.1 | 0.120 | 0.1344 | 0.2 |
| 43 | 7.25 | 23.0 | 0.147 | 0.1739 | 0.2 |
| 44 | 7.35 | 22.9 | 0.172 | 0.1389 | 0.4 |
| 45 | 7.49 | 22.8 | 0.259 | 0.1376 | 0.8 |
| 46 | 7.55 | 22.8 | 0.224 | 0.1501 | 0.6 |
| 47 | 7.62 | 22.7 | 0.257 | 0.1370 | 0.7 |
| 48 | 7.72 | 22.6 | 0.199 | 0.1559 | 0.4 |
| 49 | 7.80 | 22.6 | 0.210 | 0.1616 | 0.4 |
| 50 | 7.92 | 22.5 | 0.197 | 0.1431 | 0.4 |
| 51 | 8.02 | 22.4 | 0.175 | 0.1966 | 0.3 |
| 52 | 8.09 | 22.4 | 0.217 | 0.1726 | 0.4 |
| 53 | 8.23 | 22.3 | 0.066 | 0.2683 | 0.0 |
| 54 | 8.33 | 22.2 | 0.111 | 0.2057 | 0.1 |
| 55 | 8.45 | 22.1 | 0.137 | 0.1903 | 0.1 |
| 56 | 8.52 | 22.0 | 0.126 | 0.2011 | 0.1 |
| 57 | 8.79 | 21.8 | 0.070 | 0.1884 | 0.0 |
| 58 | 8.87 | 21.8 | 0.174 | 0.1235 | 0.3 |
| 59 | 8.94 | 21.7 | 0.197 | 0.1198 | 0.5 |
| 60 | 9.09 | 21.6 | 0.143 | 0.1489 | 0.2 |
| 61 | 9.28 | 21.4 | 0.293 | 0.1135 | 1.0 |
| 62 | 9.42 | 21.3 | 0.244 | 0.1532 | 0.6 |
| 63 | 9.60 | 21.2 | 0.271 | 0.1259 | 0.8 |
| 64 | 9.72 | 21.1 | 0.334 | 0.1501 | 1.1 |
| 65 | 9.84 | 21.0 | 0.314 | 0.1509 | 0.9 |
| 66 | 10.00 | 20.8 | 0.335 | 0.1603 | 0.9 |
| 67 | 10.19 | 20.7 | 0.333 | 0.1479 | 1.0 |
| 68 | 10.40 | 20.5 | 0.375 | 0.1161 | 1.6 |
| 69 | 10.62 | 20.3 | 0.303 | 0.1079 | 1.1 |
| 70 | 10.84 | 20.1 | 0.413 | 0.0997 | 2.1 |
| 71 | 10.98 | 20.0 | 0.383 | 0.1107 | 2.0 |
| 72 | 11.18 | 19.8 | 0.380 | 0.1309 | 1.7 |
| 73 | 11.30 | 19.7 | 0.294 | 0.1261 | 1.0 |
| 74 | 11.55 | 19.5 | 0.615 | 0.1046 | 6.0 |
| 75 | 17.93 | 13.5 | 0.192 | 0.4001 | 0.1 |
| 76 | 17.98 | 13.4 | 0.193 | 0.3409 | 0.1 |
| 77 | 18.93 | 12.6 | 0.599 | 0.1251 | 2.7 |
| 78 | 19.20 | 12.3 | 0.691 | 0.1068 | 3.6 |

The heat capacity comes to 1.77 MJ/(m³ K), and the last column to 1.94 W/(m K). The mean mode moves at 0.54 km/s and has a width of 0.12 THz, against a mean spacing between branches of 19.50/78 = 0.25 THz. Weighted by the particle conductivity, the median speed is 2.47 km/s, the median lifetime 7.7 ps and the median mean free path 20 nm.

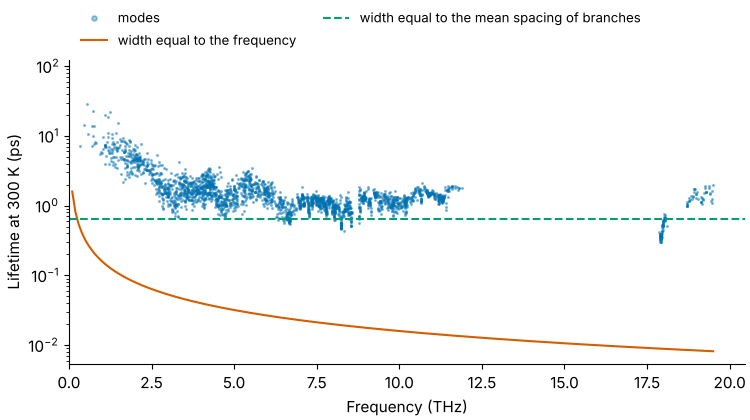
The lifetimes at 300 K of 2,500 modes of S39, picked at random from the mesh's distinct wave vectors. Modes below the dashed line overlap their neighbours, as do some above it where branches crowd. Below the solid line a mode would hardly oscillate, and none of those drawn lies there.

#### The conductivity

Conductivities are in W/(m K). x, y and z are the Cartesian axes in which the conventional cell's unit vectors are a = (1.000, 0.000, 0.000), b = (0.373, 0.928, 0.000), c = (0.008, 0.111, 0.994).

| T (K) | xx | yy | zz | yz | xz | xy | Mean as particles | Mean between branches | Mean in total | Width ÷ frequency, capped at 100%, mean by heat capacity |
| --- | --- | --- | --- | --- | --- | --- | --- | --- | --- | --- |
| 50 | 29.802 | 6.660 | 20.490 | −5.476 | 1.388 | −0.575 | 18.957 | 0.027 | 18.984 | 0.3% |
| 100 | 10.767 | 2.370 | 7.597 | −2.006 | 0.438 | −0.132 | 6.795 | 0.116 | 6.911 | 0.6% |
| 150 | 6.668 | 1.487 | 4.765 | −1.247 | 0.245 | −0.063 | 4.117 | 0.190 | 4.307 | 1.0% |
| 200 | 4.956 | 1.119 | 3.578 | −0.929 | 0.165 | −0.037 | 2.976 | 0.241 | 3.218 | 1.3% |
| 300 | 3.416 | 0.789 | 2.516 | −0.644 | 0.093 | −0.015 | 1.935 | 0.305 | 2.240 | 1.9% |
| 400 | 2.691 | 0.635 | 2.021 | −0.510 | 0.059 | −0.006 | 1.441 | 0.342 | 1.783 | 2.5% |
| 500 | 2.266 | 0.547 | 1.732 | −0.432 | 0.039 | 0.000 | 1.150 | 0.365 | 1.515 | 3.1% |
| 600 | 1.983 | 0.491 | 1.541 | −0.379 | 0.026 | 0.004 | 0.957 | 0.381 | 1.338 | 3.8% |
| 750 | 1.701 | 0.437 | 1.350 | −0.326 | 0.014 | 0.007 | 0.765 | 0.398 | 1.163 | 4.7% |
| 900 | 1.512 | 0.403 | 1.221 | −0.290 | 0.006 | 0.009 | 0.637 | 0.408 | 1.046 | 5.6% |

At 300 K the principal values are 0.575, 2.72 and 3.43, and the terms between branches give 14% of the mean. From 300 to 600 K the mean goes as T to the power −0.74, where particles with a classical heat capacity would give −1. The value at 50 K hangs on few modes, and is the least sure.

With the heat capacity C, the mean conductivity gives the diffusivity κ/C, which sets how fast a change of temperature spreads, and the effusivity √(κC), which sets how much heat a surface takes up.

| T (K) | κ (W/(m K)) | C (MJ/(m³ K)) | Diffusivity (mm²/s) | Effusivity (W √s/(m² K)) |
| --- | --- | --- | --- | --- |
| 100 | 6.91 | 0.981 | 7.05 | 2600 |
| 300 | 2.24 | 1.77 | 1.26 | 1990 |
| 600 | 1.34 | 1.94 | 0.690 | 1610 |

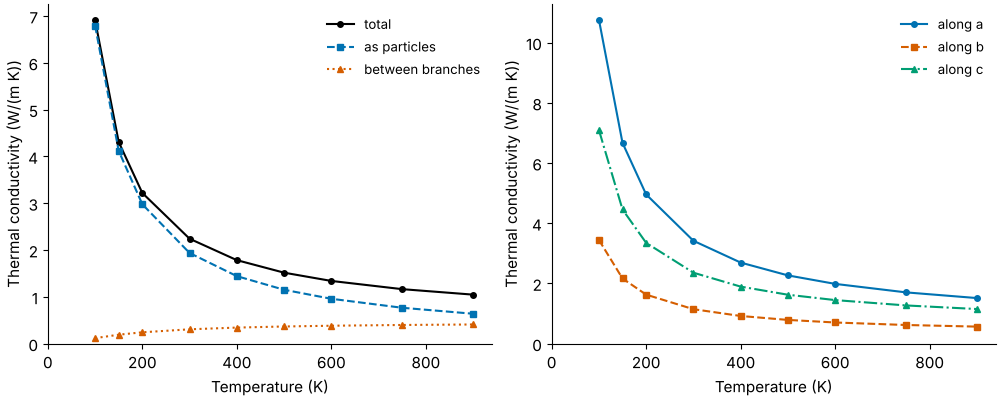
The lattice's thermal conductivity of S39, from the first run (on a mesh, with Lorentzian lines), as the mean over directions with its two parts (left), and in total along the conventional cell's axes (right).

#### Which phonons carry it

| Frequency (THz) | Particle conductivity at 300 K (mW/(m K)) |
| --- | --- |
| 0.00 to 0.98 | 472.8 |
| 0.98 to 1.95 | 864.7 |
| 1.95 to 2.93 | 379.4 |
| 2.93 to 3.90 | 49.8 |
| 3.90 to 4.88 | 54.7 |
| 4.88 to 5.85 | 51.9 |
| 5.85 to 6.83 | 26.8 |
| 6.83 to 7.80 | 3.6 |
| 7.80 to 8.78 | 1.8 |
| 8.78 to 9.75 | 4.4 |
| 9.75 to 10.73 | 5.9 |
| 10.73 to 11.70 | 11.0 |
| 11.70 to 12.68 | 1.7 |
| 12.68 to 13.65 | 0.0 |
| 13.65 to 14.63 | 0.0 |
| 14.63 to 15.60 | 0.0 |
| 15.60 to 16.58 | 0.0 |
| 16.58 to 17.55 | 0.0 |
| 17.55 to 18.53 | 0.2 |
| 18.53 to 19.50 | 6.3 |

| Mean free path up to (nm) | Share of the particle conductivity |
| --- | --- |
| 0.48 | 0.9% |
| 0.96 | 3.0% |
| 1.9 | 7.6% |
| 3.9 | 13.6% |
| 7.7 | 22.1% |
| 15 | 41.3% |
| 31 | 61.0% |
| 62 | 79.6% |
| 124 | 88.2% |

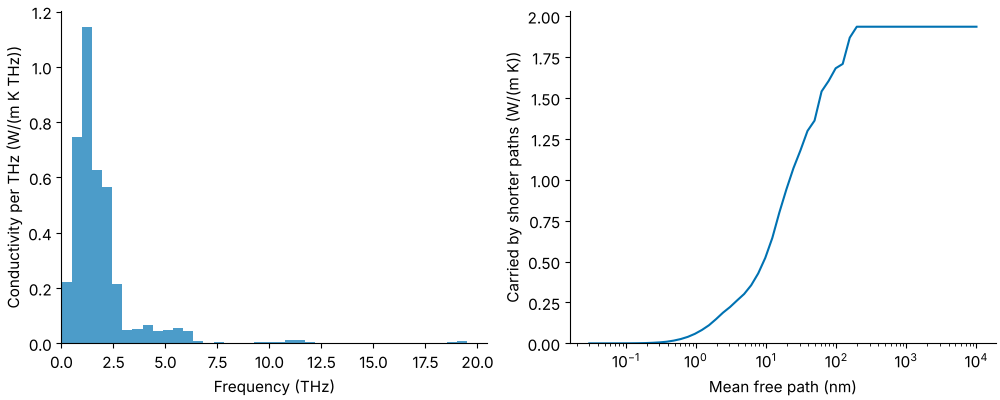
Which phonons of S39 carry the particle part of the conductivity at 300 K, by frequency (left) and accumulated over mean free path (right). Half of it comes from under 1.4 THz, and half from paths shorter than 20 nm.

Walls a distance L apart add a rate of about v/L to each mode. This is the mean conductivity with them, taking the terms between branches as unchanged, beside that of an isotopically pure crystal.

| T (K) | Large crystal | L = 10 nm | L = 30 nm | L = 100 nm | L = 1,000 nm | No isotopes |
| --- | --- | --- | --- | --- | --- | --- |
| 100 | 6.91 | 1.17 | 2.15 | 3.60 | 6.02 | 7.06 |
| 300 | 2.24 | 1.03 | 1.41 | 1.80 | 2.17 | 2.26 |
| 600 | 1.34 | 0.868 | 1.05 | 1.21 | 1.32 | 1.34 |

#### Convergence

At 300 K, as means over directions in W/(m K):

| Run | Wave vectors | Range of the constants (Å) | As particles | Between branches | Total |
| --- | --- | --- | --- | --- | --- |
| Main | 216 | 6.21 | 1.935 | 0.305 | 2.240 |
| Coarser mesh | 84 | 6.21 | 1.606 | 0.311 | 1.917 |
| Coarser mesh and shorter range | 84 | 5.09 | 1.362 | 0.325 | 1.686 |

The runs' differences give an error bar on the mean at 300 K. Where the finer mesh gives more, what a mesh misses is taken to go as its spacing.

| Source | Arithmetic | Change (W/(m K)) |
| --- | --- | --- |
| Mesh, carried on to an endless one | (2.240 − 1.917)/(∛(216/84) − 1) | 0.873 |
| Range of the constants | 1.686 − 1.917 | −0.231 |

The root of the sum of their squares is 0.903 W/(m K).

A finite mesh misses the longest sound waves, and relaxation times treat collisions that keep the crystal momentum as if they resisted the flow. Both tend to make the value too low, and leaving out four-phonon scattering and defects makes it too high.

### The polymorph's values

At 300 K the mean is 2.2 ± 0.9 W/(m K). That bar is the mean's alone, and covers the mesh and the range of the third-order constants, but those constants weren't tested against DFT for S39. It doesn't cover the harmonic supercell's size, four-phonon scattering, the shift of frequencies with temperature or defects, which may matter more.

At 300 K S39 conducts 3.42, 1.14 and 2.36 W/(m K) along its conventional axes a, b and c. Half of its particle part comes from mean free paths under 20 nm, and grains of 30 nm would bring the mean down to 1.41 W/(m K).

In S39 a coarser mesh changes the value at 300 K by −14%, so it isn't converged to better than that. The potential has no spins, so magnetic order, its heat capacity and its coupling to the lattice are left out. For Na in S39 57% of the rms force isn't harmonic at 600 K, so that element's motion is rough from there. No separate long-range electric term is added to the phonons, so the splitting of longitudinal from transverse optical modes is missing at Γ and rough near it. The values are for a perfect crystal, and assume that the phase survives at each temperature.

The mesh misses the longest sound waves, which its part of the bar doesn't cover. In other structures that left the conductivity too low as a rule, most of all when cold.

By direction the mesh's error is larger. At 300 K, the run with sampled wave vectors gives 3.7 ± 0.5, 1.38 ± 0.18 and 2.9 ± 0.4 W/(m K) along a, b and c of S39, against 3.42, 1.14 and 2.36.

## Inelastic neutron scattering of polymorph S39

The phonons here are calculated in the learned interatomic potential that was used for the structure search.

A neutron that creates a phonon loses that phonon's energy, so the scattering at each momentum transfer Q maps the spectrum. For one mode of angular frequency ω and eigenvector e, the strength is |Σ b·exp(−Q·U·Q/2)·(Q·e)/√m|²·(n + 1)·ħ/(2ω). Σ runs over the primitive cell's N atoms, b is the natural element's coherent scattering length in pymatgen's table, U the atom's mean square displacement, m its mass and n the mode's occupation. The dynamical matrix is taken at Q with the atoms' positions in its phases, so e already holds the phase factor through which the atoms interfere. S(Q, E) is the sum of the strengths in an energy bin, averaged over the directions of Q, and divided by N and by the bin's width. Modes under 0.1 THz are left out.

### Polymorph S39

The phonons are the learned potential's, from a supercell of 260 atoms. In each of 40 shells of Q, 0.25 1/Å thick, 100 vectors were drawn at random. The table gives S(Q, E) in thousandths of fm² per meV and atom, averaged over ranges of Q in 1/Å. Empty rows are skipped. Below the optical modes the scattering comes from few of the vectors, and is the least sure. Warming fills the low modes, but its thermal factor also weakens every one-phonon line, so the warm spectrum can lie under the cold one at high energies.

| Energy (meV) | 20 K, Q 0 to 2 | 20 K, Q 2 to 4 | 20 K, Q 4 to 6 | 20 K, Q 6 to 8 | 20 K, Q 8 to 10 | 300 K, Q 2 to 10 |
| --- | --- | --- | --- | --- | --- | --- |
| 0.0 to 2.1 | 0.9 | 137.5 | 77.7 | 294.4 | 249.5 | 1209.5 |
| 2.1 to 4.2 | 2.4 | 47.6 | 119.6 | 210.7 | 288.8 | 638.5 |
| 4.2 to 6.3 | 3.5 | 62.3 | 166.0 | 273.8 | 430.8 | 601.5 |
| 6.3 to 8.4 | 5.7 | 81.3 | 206.7 | 343.3 | 556.9 | 600.5 |
| 8.4 to 10.5 | 3.2 | 49.1 | 134.8 | 217.5 | 348.0 | 313.2 |
| 10.5 to 12.6 | 4.5 | 55.8 | 141.4 | 259.4 | 381.1 | 283.0 |
| 12.6 to 14.7 | 6.8 | 67.6 | 165.6 | 296.0 | 438.6 | 283.2 |
| 14.7 to 16.8 | 7.9 | 64.9 | 163.6 | 282.2 | 422.8 | 251.0 |
| 16.8 to 18.9 | 10.6 | 78.2 | 190.5 | 352.4 | 508.2 | 279.5 |
| 18.9 to 21.0 | 7.6 | 47.3 | 115.8 | 214.6 | 336.4 | 164.5 |
| 21.0 to 23.1 | 6.0 | 37.4 | 94.8 | 162.3 | 252.1 | 118.1 |
| 23.1 to 25.2 | 3.4 | 27.4 | 59.6 | 117.6 | 159.6 | 78.7 |
| 25.2 to 27.3 | 2.9 | 21.1 | 51.4 | 93.3 | 144.4 | 64.9 |
| 27.3 to 29.4 | 3.5 | 26.4 | 68.6 | 123.0 | 185.8 | 83.8 |
| 29.4 to 31.5 | 4.5 | 40.4 | 103.1 | 185.2 | 288.8 | 120.9 |
| 31.5 to 33.6 | 6.9 | 46.1 | 113.4 | 211.6 | 304.5 | 127.2 |
| 33.6 to 35.7 | 6.8 | 35.2 | 88.2 | 167.1 | 228.5 | 96.5 |
| 35.7 to 37.7 | 4.9 | 21.4 | 61.4 | 104.5 | 154.0 | 60.3 |
| 37.7 to 39.8 | 2.9 | 12.6 | 36.6 | 69.4 | 94.5 | 37.5 |
| 39.8 to 41.9 | 2.7 | 11.6 | 33.1 | 56.8 | 82.6 | 31.9 |
| 41.9 to 44.0 | 1.7 | 7.7 | 22.2 | 39.8 | 58.1 | 21.4 |
| 44.0 to 46.1 | 1.6 | 6.4 | 20.6 | 37.9 | 53.0 | 19.2 |
| 46.1 to 48.2 | 1.3 | 5.6 | 18.8 | 34.3 | 48.0 | 17.1 |
| 48.2 to 50.3 | 0.1 | 0.4 | 1.8 | 2.8 | 4.8 | 1.5 |
| 73.4 to 75.5 | 1.0 | 5.4 | 14.0 | 22.9 | 37.9 | 12.4 |
| 75.5 to 77.6 | 0.1 | 0.7 | 2.3 | 3.1 | 5.0 | 1.8 |
| 77.6 to 79.7 | 0.6 | 3.6 | 9.4 | 15.2 | 21.4 | 8.2 |
| 79.7 to 81.8 | 0.2 | 1.0 | 2.6 | 5.5 | 8.1 | 2.8 |

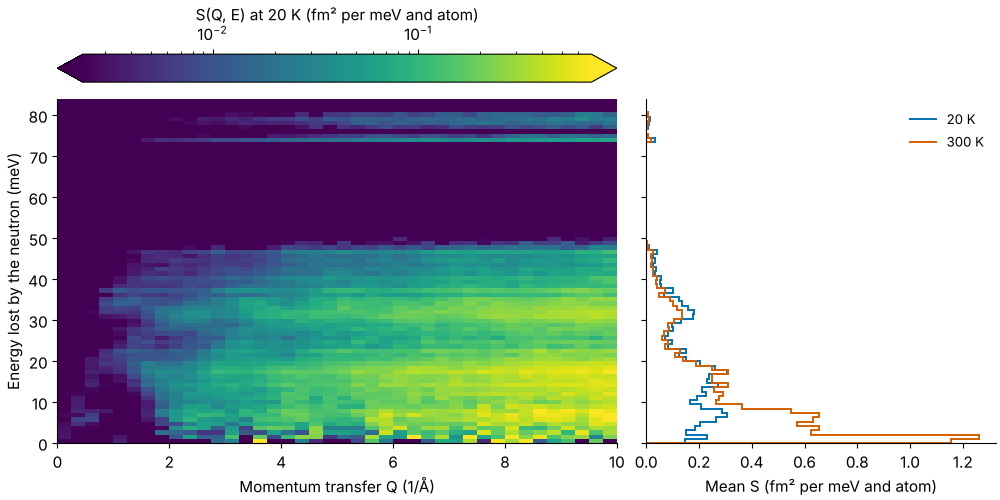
The coherent one-phonon scattering by a powder of S39 at 20 K (left, on a logarithmic scale), and its mean over Q from 2 to 10 1/Å at two temperatures (right). The speckle comes from sampling 100 vectors in each shell of Q.

These are the peaks of the mean spectrum at 20 K. A peak is a bin, 1.05 meV wide, that stands over three combined standard errors above the dip between it and any higher one. The search starts after the first bin that lies wholly above 0.1 THz, and at most the ten highest are listed.

| Energy (meV) | THz | S (fm² per meV and atom) | Standard error of S over ten batches of directions |
| --- | --- | --- | --- |
| 6.8 | 1.65 | 0.3067 | ±0.0123 |
| 14.2 | 3.42 | 0.2712 | ±0.0060 |
| 17.3 | 4.18 | 0.3050 | ±0.0042 |
| 22.5 | 5.45 | 0.1489 | ±0.0049 |
| 24.6 | 5.96 | 0.0985 | ±0.0023 |
| 32.0 | 7.73 | 0.1797 | ±0.0027 |
| 37.2 | 9.00 | 0.1029 | ±0.0012 |
| 40.4 | 9.76 | 0.0571 | ±0.0010 |
| 44.6 | 10.78 | 0.0328 | ±0.0012 |
| 46.7 | 11.28 | 0.0423 | ±0.0015 |

### Limits

As a test, six supercells were drawn from the harmonic phonons' own distribution of displacements, with zero-point motion. This is the rms force that the harmonic constants miss in them, as a share of the whole, at the first of 100, 300 and 600 K where it passes 40%. A large share need not shift an element's mean frequency much.

| T (K) | All atoms of S39 | O | Na | Cl | Cr |
| --- | --- | --- | --- | --- | --- |
| 600 | 31% | 29% | 57% | 30% | 29% |

The bars cover the sampling alone. Incoherent scattering, absorption, scattering by several phonons and the modes' widths are left out, as is which Q and E an instrument can reach. For Na in S39 57% of the rms force isn't harmonic at 600 K, so that element's motion is rough from there. No separate long-range electric term is added to the phonons, so the splitting of longitudinal from transverse optical modes is missing at Γ and rough near it. The potential has no spins, and magnetic scattering is left out.

## Powder patterns and thermal motion of polymorph S39

DFT here is VASP in r²SCAN+rVV10.

The phonons here are calculated in the learned interatomic potential that was used for the structure search.

A powder pattern is how a laboratory would recognise the phase. The lines' places follow from the cell by Bragg's law, λ = 2d sin θ, and their strengths from the structure factor F = Σ f·exp(−2π² g·U·g)·exp(2πi g·r), summed over the atoms. Here g is the reciprocal vector of length 1/d, r an atom's place, U its tensor of mean square displacements, and f its scattering strength. For X-rays f starts at the atomic number and falls with sin θ/λ, and for neutrons it's a fixed length, which doesn't grow with the atomic number. Both come from standard tables for neutral, natural atoms. The wavelength is set to λ = 1.5406 Å (copper Kα₁) throughout.

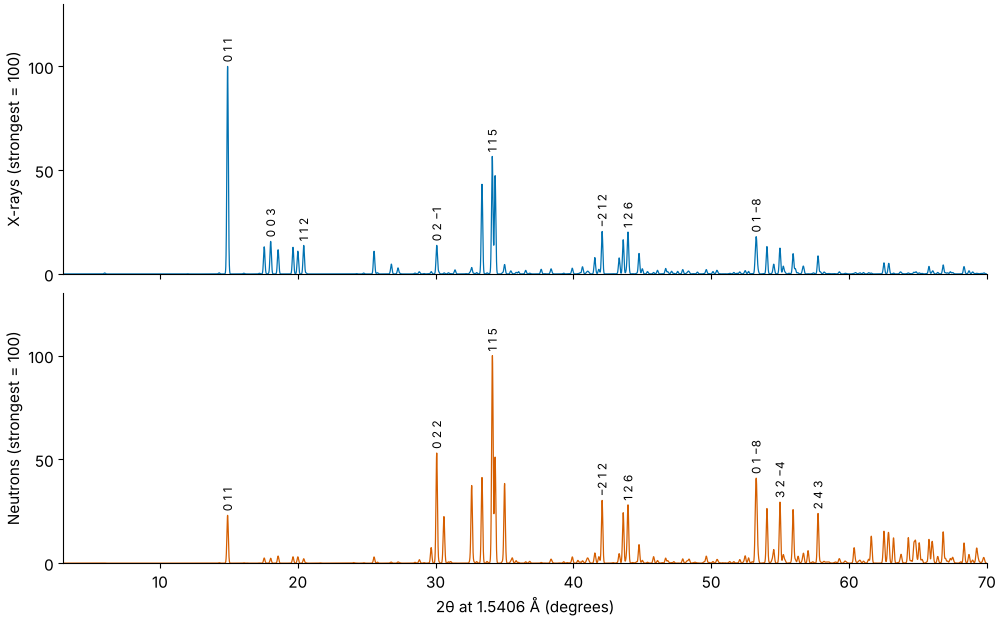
The calculated powder pattern of S39, for X-rays (top) and neutrons (bottom). Lines are given a full width of 0.12°, and some strong peaks are labelled, in the conventional cell of S39, by the reflection that adds the most at their top.

### Polymorph S39

DFT's static cell, in P1, has a = 5.853, b = 6.712 and c = 14.825 Å, with α = 84.2°, β = 89.4° and γ = 68.1°. No thermal expansion could be calculated for it, so that cell is used, and a warm sample's lines would shift.

#### Thermal motion

An atom of mass m has U = Σ E·e·e*/(m·ω²), averaged over the mesh's wave vectors and summed over the branches, where E is a mode's energy with its zero-point part and e the atom's part of its eigenvector. These come from the learned potential's harmonic phonons, on a mesh of 12×10×4. A finite mesh misses a little of the longest waves' motion. At 300 K the distinct sites have the following, in Å², with B = 8π²U for the mean.

| Element and Wyckoff letter | x | y | z | Least U | Middle | Greatest | Mean U | B |
| --- | --- | --- | --- | --- | --- | --- | --- | --- |
| O a | 0.1650 | 0.1831 | 0.4729 | 0.0091 | 0.0130 | 0.0190 | 0.0137 | 1.08 |
| O a | 0.4821 | 0.5186 | 0.1416 | 0.0090 | 0.0131 | 0.0187 | 0.0136 | 1.07 |
| Na a | 0.8750 | 0.4837 | 0.4144 | 0.0171 | 0.0294 | 0.0365 | 0.0277 | 2.18 |
| Na a | 0.1976 | 0.8226 | 0.0832 | 0.0169 | 0.0307 | 0.0391 | 0.0289 | 2.28 |
| Cl a | 0.7891 | 0.7339 | 0.0168 | 0.0116 | 0.0127 | 0.0239 | 0.0161 | 1.27 |
| Cl a | 0.2441 | 0.2190 | 0.0724 | 0.0104 | 0.0126 | 0.0208 | 0.0146 | 1.16 |
| Cl a | 0.6604 | 0.1787 | 0.5576 | 0.0123 | 0.0133 | 0.0217 | 0.0158 | 1.24 |
| Cl a | 0.4947 | 0.7471 | 0.5132 | 0.0107 | 0.0133 | 0.0223 | 0.0154 | 1.22 |
| Cl a | 0.9274 | 0.8781 | 0.4048 | 0.0105 | 0.0126 | 0.0198 | 0.0143 | 1.13 |
| Cl a | 0.1822 | 0.0488 | 0.6786 | 0.0117 | 0.0126 | 0.0245 | 0.0163 | 1.29 |
| Cl a | 0.0491 | 0.6509 | 0.6259 | 0.0112 | 0.0128 | 0.0255 | 0.0165 | 1.30 |
| Cl a | 0.4795 | 0.3945 | 0.3483 | 0.0115 | 0.0122 | 0.0228 | 0.0155 | 1.22 |
| Cl a | 0.3770 | 0.9859 | 0.2941 | 0.0101 | 0.0135 | 0.0237 | 0.0158 | 1.24 |
| Cl a | 0.9764 | 0.5172 | 0.2259 | 0.0119 | 0.0128 | 0.0219 | 0.0156 | 1.23 |
| Cl a | 0.8142 | 0.0853 | 0.1812 | 0.0102 | 0.0133 | 0.0223 | 0.0153 | 1.21 |
| Cl a | 0.5754 | 0.5317 | 0.7455 | 0.0119 | 0.0128 | 0.0240 | 0.0162 | 1.28 |
| Cl a | 0.7478 | 0.9341 | 0.7964 | 0.0111 | 0.0139 | 0.0245 | 0.0165 | 1.30 |
| Cl a | 0.6978 | 0.3210 | 0.9630 | 0.0107 | 0.0127 | 0.0249 | 0.0161 | 1.27 |
| Cl a | 0.1136 | 0.4420 | 0.8436 | 0.0106 | 0.0137 | 0.0249 | 0.0164 | 1.30 |
| Cl a | 0.2875 | 0.8425 | 0.8951 | 0.0118 | 0.0133 | 0.0263 | 0.0171 | 1.35 |
| Cr a | 0.7057 | 0.6308 | 0.8757 | 0.0084 | 0.0102 | 0.0179 | 0.0122 | 0.96 |
| Cr a | 0.1567 | 0.7432 | 0.7600 | 0.0084 | 0.0101 | 0.0187 | 0.0124 | 0.98 |
| Cr a | 0.4864 | 0.0718 | 0.4355 | 0.0077 | 0.0106 | 0.0152 | 0.0112 | 0.88 |
| Cr a | 0.0801 | 0.9689 | 0.5356 | 0.0078 | 0.0103 | 0.0158 | 0.0113 | 0.89 |
| Cr a | 0.4002 | 0.3018 | 0.2049 | 0.0076 | 0.0105 | 0.0151 | 0.0111 | 0.87 |
| Cr a | 0.8020 | 0.4091 | 0.1035 | 0.0077 | 0.0107 | 0.0152 | 0.0112 | 0.88 |

| T (K) | Mean U of O | Mean U of Na | Mean U of Cl | Mean U of Cr |
| --- | --- | --- | --- | --- |
| 0 | 0.0036 | 0.0060 | 0.0031 | 0.0020 |
| 100 | 0.0060 | 0.0109 | 0.0062 | 0.0044 |
| 200 | 0.0097 | 0.0193 | 0.0109 | 0.0079 |
| 300 | 0.0136 | 0.0283 | 0.0158 | 0.0116 |
| 400 | 0.0178 | 0.0374 | 0.0209 | 0.0153 |
| 600 | 0.0261 | 0.0557 | 0.0311 | 0.0227 |
| 900 | 0.0389 | 0.0833 | 0.0465 | 0.0340 |

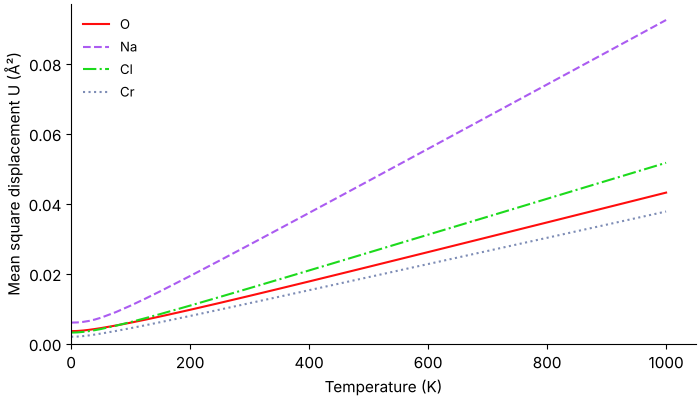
The harmonic mean square displacement along one direction in S39, averaged over directions and over each element's atoms. What remains at 0 K is zero-point motion.

#### The strongest X-ray line, worked through

For 0 1 1, d = 5.9361 Å, so 2θ = 14.91° and sin θ/λ = 0.0842 per Å. Each element's sum is over its atoms in the calculated cell of 26, and holds their phases and thermal factors.

| Element | f (electrons) | Sum, real part | Imaginary part |
| --- | --- | --- | --- |
| O | 7.45 | −1.081 | −1.660 |
| Na | 10.02 | 1.611 | −1.140 |
| Cl | 15.70 | −2.079 | 1.848 |
| Cr | 22.33 | −5.939 | −0.254 |

Adding f times each sum gives |F| = 157.1 electrons. The line's strength is |F|² times the number of equivalent reflections, 2, times the Lorentz and polarisation factor (1 + cos²2θ)/(sin²θ·cos θ) = 115.8. Neutrons have the same form without the factor 1 + cos²2θ.

#### Lines

From 2θ = 3.1° to 70°, 151 distinct reflections reach 1% of the strongest for X-rays or for neutrons. These are the 150 strongest. Reflections that overlap are listed apart.

| h k l | d (Å) | 2θ (°) | Equivalents | X-ray F (electrons) | X-ray strength (strongest = 100) | Neutron F (fm) | Neutron strength (strongest = 100) |
| --- | --- | --- | --- | --- | --- | --- | --- |
| 0 1 1 | 5.9361 | 14.91 | 2 | 157.1 | 100.0 | 42.0 | 38.9 |
| 1 0 1 | 5.0439 | 17.57 | 2 | 67.2 | 13.1 | 16.2 | 4.2 |
| 0 0 3 | 4.9140 | 18.04 | 2 | 75.6 | 15.7 | 16.2 | 4.0 |
| 1 1 −1 | 4.7725 | 18.58 | 2 | 67.2 | 11.7 | 20.1 | 5.8 |
| 0 1 −2 | 4.5125 | 19.66 | 2 | 74.7 | 12.8 | 20.1 | 5.2 |
| 1 0 −2 | 4.4342 | 20.01 | 2 | 70.4 | 11.0 | 20.3 | 5.1 |
| 1 1 2 | 4.3424 | 20.44 | 2 | 80.5 | 13.7 | 17.4 | 3.6 |
| 1 −1 0 | 3.4850 | 25.54 | 2 | 90.5 | 10.9 | 25.6 | 5.0 |
| 0 1 4 | 3.3246 | 26.79 | 2 | 62.3 | 4.7 | 10.1 | 0.7 |
| 1 2 0 | 3.2668 | 27.28 | 2 | 50.0 | 2.9 | 12.1 | 1.0 |
| 0 2 1 | 3.0960 | 28.81 | 2 | 20.1 | 0.4 | 13.0 | 1.0 |
| 0 2 0 | 3.0957 | 28.82 | 2 | 24.1 | 0.6 | 13.9 | 1.2 |
| 1 0 4 | 3.0072 | 29.68 | 2 | 34.3 | 1.1 | 46.7 | 12.6 |
| 0 2 2 | 2.9681 | 30.08 | 2 | 80.3 | 6.1 | 122.0 | 84.1 |
| 0 2 −1 | 2.9674 | 30.09 | 2 | 90.6 | 7.7 | 31.2 | 5.5 |
| 2 1 0 | 2.9196 | 30.60 | 2 | 7.6 | 0.1 | 69.7 | 26.6 |
| 1 1 −4 | 2.9161 | 30.63 | 2 | 22.5 | 0.5 | 50.1 | 13.7 |
| 1 2 −2 | 2.8886 | 30.93 | 2 | 25.3 | 0.6 | 14.0 | 1.0 |
| 2 1 1 | 2.8735 | 31.10 | 2 | 15.4 | 0.2 | 15.7 | 1.3 |
| 1 2 3 | 2.8454 | 31.41 | 2 | 47.8 | 2.0 | 5.5 | 0.2 |
| 0 2 −2 | 2.7525 | 32.50 | 2 | 29.3 | 0.7 | 18.5 | 1.7 |
| 1 −1 3 | 2.7428 | 32.62 | 2 | 62.1 | 3.0 | 113.9 | 63.1 |
| 2 1 2 | 2.7307 | 32.77 | 2 | 19.8 | 0.3 | 15.6 | 1.2 |
| 2 0 0 | 2.7134 | 32.98 | 2 | 29.2 | 0.7 | 16.1 | 1.2 |
| 2 0 −1 | 2.6830 | 33.37 | 2 | 239.6 | 43.2 | 122.3 | 69.7 |
| 2 0 1 | 2.6544 | 33.74 | 2 | 27.1 | 0.5 | 17.2 | 1.3 |
| 1 1 5 | 2.6263 | 34.11 | 2 | 267.7 | 51.3 | 149.6 | 100.0 |
| 1 0 −5 | 2.6240 | 34.14 | 2 | 92.4 | 6.1 | 130.6 | 76.2 |
| 1 2 −3 | 2.6107 | 34.32 | 2 | 258.7 | 47.3 | 139.6 | 86.1 |
| 2 2 1 | 2.5611 | 35.01 | 2 | 78.0 | 4.1 | 120.4 | 61.8 |
| 0 1 −5 | 2.5594 | 35.03 | 2 | 17.8 | 0.2 | 26.5 | 3.0 |
| 2 1 3 | 2.5294 | 35.46 | 2 | 47.1 | 1.5 | 19.3 | 1.5 |
| 2 0 2 | 2.5219 | 35.57 | 2 | 14.9 | 0.1 | 31.7 | 4.1 |
| 0 2 −3 | 2.5030 | 35.85 | 2 | 34.3 | 0.8 | 21.9 | 2.0 |
| 2 1 −3 | 2.4911 | 36.02 | 2 | 41.1 | 1.1 | 12.5 | 0.6 |
| 0 0 6 | 2.4570 | 36.54 | 2 | 52.8 | 1.7 | 16.7 | 1.1 |
| 1 −1 4 | 2.4383 | 36.83 | 2 | 24.6 | 0.4 | 19.3 | 1.4 |
| 2 2 −2 | 2.3863 | 37.67 | 2 | 62.1 | 2.2 | 12.1 | 0.5 |
| −1 2 1 | 2.3432 | 38.38 | 2 | 62.6 | 2.2 | 26.9 | 2.6 |
| −1 2 2 | 2.2908 | 39.30 | 2 | 26.9 | 0.4 | 18.1 | 1.1 |
| 0 2 −4 | 2.2562 | 39.93 | 2 | 59.9 | 1.8 | 38.2 | 4.9 |
| 1 3 1 | 2.2346 | 40.33 | 2 | 18.7 | 0.2 | 26.1 | 2.2 |
| 2 0 −4 | 2.2171 | 40.66 | 2 | 83.4 | 3.4 | 23.2 | 1.8 |
| 2 −1 0 | 2.2006 | 40.98 | 2 | 39.5 | 0.7 | 29.2 | 2.7 |
| −2 1 1 | 2.1964 | 41.06 | 2 | 45.5 | 1.0 | 30.4 | 3.0 |
| 1 −2 2 | 2.1717 | 41.55 | 2 | 114.0 | 6.0 | 41.7 | 5.4 |
| 2 2 4 | 2.1712 | 41.56 | 2 | 58.9 | 1.6 | 25.3 | 2.0 |
| 1 −1 5 | 2.1684 | 41.62 | 2 | 24.2 | 0.3 | 18.2 | 1.0 |
| 2 −1 1 | 2.1571 | 41.84 | 2 | 67.5 | 2.1 | 39.3 | 4.8 |
| −2 1 2 | 2.1453 | 42.09 | 2 | 213.0 | 20.4 | 129.3 | 51.1 |
| −1 1 6 | 2.0868 | 43.32 | 2 | 135.1 | 7.7 | 51.7 | 7.7 |
| 1 3 −2 | 2.0735 | 43.62 | 2 | 197.6 | 16.2 | 118.4 | 40.2 |
| −1 2 4 | 2.0627 | 43.86 | 2 | 32.0 | 0.4 | 31.4 | 2.8 |
| 0 1 7 | 2.0611 | 43.89 | 2 | 54.5 | 1.2 | 25.8 | 1.9 |
| 1 2 6 | 2.0578 | 43.97 | 2 | 218.0 | 19.4 | 127.3 | 45.9 |
| 2 3 2 | 2.0229 | 44.76 | 2 | 158.4 | 9.8 | 74.1 | 15.0 |
| 2 3 −1 | 2.0128 | 45.00 | 2 | 80.0 | 2.5 | 28.6 | 2.2 |
| 1 3 4 | 1.9970 | 45.38 | 2 | 54.4 | 1.1 | 16.7 | 0.7 |
| 0 3 3 | 1.9787 | 45.82 | 2 | 44.0 | 0.7 | 44.7 | 5.3 |
| 2 0 5 | 1.9674 | 46.10 | 2 | 68.8 | 1.7 | 28.0 | 2.0 |
| 1 0 7 | 1.9438 | 46.69 | 2 | 83.9 | 2.5 | 39.0 | 3.9 |
| 1 −1 6 | 1.9377 | 46.85 | 2 | 52.6 | 1.0 | 27.0 | 1.8 |
| 3 1 1 | 1.9269 | 47.13 | 2 | 58.7 | 1.2 | 12.4 | 0.4 |
| −1 2 5 | 1.9206 | 47.29 | 2 | 29.4 | 0.3 | 21.9 | 1.2 |
| 1 1 −7 | 1.9100 | 47.57 | 2 | 59.8 | 1.2 | 7.6 | 0.1 |
| 2 1 6 | 1.8962 | 47.94 | 2 | 76.6 | 2.0 | 36.3 | 3.2 |
| 2 2 −5 | 1.8845 | 48.25 | 2 | 35.5 | 0.4 | 25.5 | 1.6 |
| 1 2 −6 | 1.8813 | 48.34 | 2 | 55.8 | 1.0 | 19.0 | 0.9 |
| 3 1 −2 | 1.8788 | 48.41 | 2 | 41.7 | 0.6 | 29.3 | 2.1 |
| 0 3 −3 | 1.8350 | 49.64 | 2 | 80.3 | 2.0 | 48.1 | 5.3 |
| −2 1 5 | 1.8182 | 50.13 | 2 | 60.8 | 1.1 | 23.8 | 1.3 |
| 3 0 0 | 1.8089 | 50.41 | 2 | 71.1 | 1.5 | 29.9 | 2.0 |
| 3 1 −3 | 1.8067 | 50.47 | 2 | 34.5 | 0.4 | 24.4 | 1.3 |
| −1 2 6 | 1.7780 | 51.35 | 2 | 32.7 | 0.3 | 24.0 | 1.3 |
| 1 1 8 | 1.7684 | 51.65 | 2 | 49.6 | 0.7 | 22.6 | 1.1 |
| 3 2 −3 | 1.7550 | 52.07 | 2 | 32.8 | 0.3 | 22.2 | 1.0 |
| 2 −2 0 | 1.7425 | 52.47 | 2 | 73.0 | 1.5 | 49.5 | 5.1 |
| 2 3 −4 | 1.7352 | 52.71 | 2 | 66.3 | 1.2 | 45.1 | 4.2 |
| 3 1 4 | 1.7196 | 53.23 | 2 | 202.1 | 10.8 | 142.1 | 41.4 |
| 3 1 −4 | 1.7184 | 53.26 | 2 | 35.6 | 0.3 | 22.4 | 1.0 |
| 0 1 −8 | 1.7174 | 53.30 | 2 | 209.2 | 11.6 | 149.3 | 45.6 |
| 3 0 −3 | 1.7144 | 53.40 | 2 | 68.6 | 1.2 | 48.2 | 4.7 |
| 1 3 −5 | 1.6958 | 54.03 | 2 | 71.3 | 1.3 | 30.3 | 1.8 |
| 1 −3 1 | 1.6954 | 54.05 | 2 | 215.3 | 11.8 | 145.6 | 42.4 |
| −2 2 3 | 1.6845 | 54.42 | 2 | 34.1 | 0.3 | 35.2 | 2.4 |
| 3 0 3 | 1.6813 | 54.54 | 2 | 133.7 | 4.5 | 72.8 | 10.4 |
| 0 3 6 | 1.6693 | 54.96 | 2 | 64.7 | 1.0 | 27.6 | 1.5 |
| 3 2 −4 | 1.6684 | 54.99 | 2 | 216.6 | 11.5 | 157.3 | 48.1 |
| 0 2 −7 | 1.6617 | 55.23 | 2 | 115.3 | 3.2 | 55.7 | 6.0 |
| 1 4 2 | 1.6584 | 55.35 | 2 | 58.4 | 0.8 | 36.0 | 2.5 |
| −1 2 7 | 1.6423 | 55.95 | 2 | 202.7 | 9.7 | 150.3 | 42.7 |
| 0 0 9 | 1.6380 | 56.10 | 2 | 103.1 | 2.5 | 39.0 | 2.9 |
| 1 4 −1 | 1.6325 | 56.31 | 2 | 18.0 | 0.1 | 51.8 | 5.0 |
| 3 2 5 | 1.6236 | 56.65 | 2 | 83.2 | 1.6 | 23.7 | 1.0 |
| 3 1 5 | 1.6232 | 56.66 | 2 | 35.9 | 0.3 | 27.4 | 1.4 |
| 3 1 −5 | 1.6220 | 56.71 | 2 | 105.3 | 2.5 | 58.5 | 6.3 |
| 1 3 7 | 1.6136 | 57.03 | 2 | 18.7 | 0.1 | 74.4 | 10.2 |
| 2 4 3 | 1.5951 | 57.75 | 2 | 199.0 | 8.7 | 149.9 | 40.4 |
| −1 3 5 | 1.5574 | 59.29 | 2 | 59.8 | 0.7 | 37.9 | 2.5 |
| 0 4 1 | 1.5565 | 59.32 | 2 | 36.3 | 0.3 | 25.9 | 1.2 |
| 3 −1 2 | 1.5319 | 60.37 | 2 | 31.0 | 0.2 | 85.8 | 12.4 |
| 1 4 5 | 1.5166 | 61.05 | 2 | 56.9 | 0.6 | 25.8 | 1.1 |
| 2 4 −3 | 1.5085 | 61.41 | 2 | 42.4 | 0.3 | 40.4 | 2.7 |
| 0 3 −6 | 1.5042 | 61.61 | 2 | 40.7 | 0.3 | 97.3 | 15.4 |
| 2 0 8 | 1.5036 | 61.63 | 2 | 24.0 | 0.1 | 65.9 | 7.1 |
| 3 4 1 | 1.4857 | 62.46 | 2 | 36.2 | 0.2 | 25.4 | 1.0 |
| −3 1 4 | 1.4842 | 62.53 | 2 | 30.4 | 0.2 | 33.2 | 1.8 |
| 0 4 4 | 1.4840 | 62.54 | 2 | 160.4 | 4.7 | 115.3 | 21.2 |
| 0 4 −2 | 1.4837 | 62.55 | 2 | 44.8 | 0.4 | 37.2 | 2.2 |
| 3 0 −6 | 1.4781 | 62.82 | 2 | 33.6 | 0.2 | 89.1 | 12.6 |
| 2 −1 7 | 1.4766 | 62.89 | 2 | 158.9 | 4.6 | 106.5 | 18.0 |
| 0 1 10 | 1.4694 | 63.23 | 2 | 49.9 | 0.4 | 114.4 | 20.6 |
| 4 2 0 | 1.4598 | 63.70 | 2 | 43.1 | 0.3 | 27.7 | 1.2 |
| 2 2 −8 | 1.4580 | 63.78 | 2 | 25.2 | 0.1 | 54.8 | 4.7 |
| −2 1 8 | 1.4579 | 63.79 | 2 | 43.5 | 0.3 | 32.7 | 1.7 |
| 3 3 6 | 1.4475 | 64.31 | 2 | 51.0 | 0.5 | 115.8 | 20.6 |
| 2 4 −4 | 1.4443 | 64.46 | 2 | 29.5 | 0.1 | 26.0 | 1.0 |
| 4 1 0 | 1.4431 | 64.52 | 2 | 19.5 | 0.1 | 31.3 | 1.5 |
| 1 −1 9 | 1.4395 | 64.70 | 2 | 63.9 | 0.7 | 47.3 | 3.4 |
| 2 1 9 | 1.4393 | 64.72 | 2 | 23.0 | 0.1 | 86.9 | 11.5 |
| 4 1 −1 | 1.4373 | 64.82 | 2 | 35.6 | 0.2 | 94.4 | 13.5 |
| 3 0 6 | 1.4363 | 64.87 | 2 | 64.3 | 0.7 | 49.3 | 3.7 |
| 4 1 1 | 1.4352 | 64.92 | 2 | 26.9 | 0.1 | 34.3 | 1.8 |
| 3 4 −2 | 1.4318 | 65.09 | 2 | 43.8 | 0.3 | 104.3 | 16.4 |
| 3 1 7 | 1.4288 | 65.25 | 2 | 23.2 | 0.1 | 27.7 | 1.2 |
| −3 1 5 | 1.4274 | 65.32 | 2 | 31.6 | 0.2 | 33.1 | 1.6 |
| 2 1 −9 | 1.4181 | 65.80 | 2 | 147.8 | 3.6 | 112.9 | 18.9 |
| 4 1 2 | 1.4143 | 66.00 | 2 | 42.8 | 0.3 | 36.4 | 2.0 |
| 2 3 −7 | 1.4139 | 66.03 | 2 | 32.4 | 0.2 | 92.0 | 12.5 |
| −2 3 1 | 1.4134 | 66.05 | 2 | 32.8 | 0.2 | 29.4 | 1.3 |
| 3 4 4 | 1.4127 | 66.09 | 2 | 66.7 | 0.7 | 34.1 | 1.7 |
| 1 2 −9 | 1.4125 | 66.10 | 2 | 52.6 | 0.5 | 43.3 | 2.8 |
| 1 0 10 | 1.4120 | 66.12 | 2 | 12.4 | 0.0 | 28.8 | 1.2 |
| 4 2 3 | 1.4061 | 66.44 | 2 | 63.7 | 0.7 | 54.3 | 4.3 |
| −2 3 2 | 1.4059 | 66.45 | 2 | 19.1 | 0.1 | 27.3 | 1.1 |
| 4 3 1 | 1.3987 | 66.83 | 2 | 163.5 | 4.3 | 131.4 | 25.1 |
| 1 1 −10 | 1.3956 | 67.00 | 2 | 59.7 | 0.6 | 50.7 | 3.7 |
| 4 2 −3 | 1.3928 | 67.16 | 2 | 57.3 | 0.5 | 30.1 | 1.3 |
| 3 2 −7 | 1.3892 | 67.35 | 2 | 80.4 | 1.0 | 48.1 | 3.3 |
| 1 −2 8 | 1.3863 | 67.51 | 2 | 54.5 | 0.5 | 42.3 | 2.6 |
| 4 3 2 | 1.3854 | 67.56 | 2 | 38.0 | 0.2 | 30.3 | 1.3 |
| 2 −2 6 | 1.3714 | 68.35 | 2 | 152.1 | 3.5 | 107.0 | 16.1 |
| 3 −1 5 | 1.3654 | 68.69 | 2 | 47.4 | 0.3 | 40.3 | 2.3 |
| 4 3 −2 | 1.3649 | 68.71 | 2 | 88.1 | 1.2 | 54.3 | 4.1 |
| 1 −4 0 | 1.3602 | 68.99 | 2 | 68.7 | 0.7 | 28.7 | 1.1 |
| 4 0 0 | 1.3567 | 69.19 | 2 | 24.4 | 0.1 | 27.6 | 1.1 |
| −2 3 4 | 1.3555 | 69.26 | 2 | 37.8 | 0.2 | 88.6 | 10.9 |
| 1 3 −8 | 1.3537 | 69.37 | 2 | 29.8 | 0.1 | 46.8 | 3.0 |
| 4 0 1 | 1.3473 | 69.74 | 2 | 25.8 | 0.1 | 43.5 | 2.6 |
| 3 2 8 | 1.3463 | 69.80 | 2 | 22.1 | 0.1 | 37.9 | 2.0 |

### Limits

As a test, six supercells were drawn from the harmonic phonons' own distribution of displacements, with zero-point motion. This is the rms force that the harmonic constants miss in them, as a share of the whole, at the first of 100, 300 and 600 K where it passes 40%. A large share need not shift an element's mean frequency much.

| T (K) | All atoms of S39 | O | Na | Cl | Cr |
| --- | --- | --- | --- | --- | --- |
| 600 | 31% | 29% | 57% | 30% | 29% |

Texture, absorption, anomalous scattering and diffuse scattering are left out. No thermal expansion could be calculated for S39, so its cell is the static one, and a warm sample's lines would shift. The neutron pattern is the nuclei's alone, with no magnetic lines. For Na in S39 57% of the rms force isn't harmonic at 600 K, so that element's motion is rough from there. No separate long-range electric term is added to the phonons, so the splitting of longitudinal from transverse optical modes is missing at Γ and rough near it.

## Local structure and the atoms' vibrations of polymorph S39

The phonons here are calculated in the learned interatomic potential that was used for the structure search.

Total scattering and X-ray absorption fine structure see distances between atoms, blurred by vibration. Neighbours tend to move together, so the blur is less than their separate motions would give. For two atoms joined by the unit vector d, the mean square relative displacement is σ² = d·U₁·d + d·U₂·d − 2⟨(d·u₁)(d·u₂)⟩, where U is an atom's own mean square displacement and the last term is summed over all the phonons with their phases.

### Polymorph S39

The phonons are the learned potential's, from a supercell of 260 atoms and a mesh of 12×10×4 wave vectors. Distances are those of its static structure, with no thermal expansion.

#### Near contacts

Each row is a set of contacts that symmetry makes equal, in the first shell of its two elements. Two elements are listed if their shortest distance is within 1.25 times the larger of their nearest-neighbour distances. A shell ends at the widest gap in their distances that begins within 1.35 times the shortest. σ² is in Å². The last column is the share of the two atoms' separate motion at 300 K that their moving together removes.

| Pair | Length (Å) | In the primitive cell | σ² at 20 K | σ² at 100 K | σ² at 200 K | σ² at 300 K | σ² at 450 K | σ² at 600 K | Correlation |
| --- | --- | --- | --- | --- | --- | --- | --- | --- | --- |
| Na–O | 2.203 | 1 | 0.0048 | 0.0051 | 0.0063 | 0.0080 | 0.0110 | 0.0141 | 74% |
| Na–O | 2.204 | 1 | 0.0048 | 0.0051 | 0.0063 | 0.0080 | 0.0110 | 0.0141 | 74% |
| Cl–O | 2.813 | 1 | 0.0038 | 0.0039 | 0.0047 | 0.0059 | 0.0079 | 0.0101 | 79% |
| Cl–O | 2.820 | 1 | 0.0038 | 0.0040 | 0.0048 | 0.0060 | 0.0080 | 0.0103 | 78% |
| Cl–O | 3.076 | 1 | 0.0052 | 0.0060 | 0.0081 | 0.0109 | 0.0154 | 0.0201 | 58% |
| Cl–O | 3.088 | 1 | 0.0054 | 0.0061 | 0.0083 | 0.0111 | 0.0157 | 0.0205 | 63% |
| Cl–O | 3.091 | 1 | 0.0053 | 0.0060 | 0.0082 | 0.0110 | 0.0155 | 0.0202 | 57% |
| Cl–O | 3.108 | 1 | 0.0056 | 0.0063 | 0.0087 | 0.0117 | 0.0166 | 0.0217 | 65% |
| Cl–O | 3.110 | 1 | 0.0055 | 0.0062 | 0.0085 | 0.0114 | 0.0161 | 0.0210 | 62% |
| Cl–O | 3.117 | 1 | 0.0055 | 0.0062 | 0.0086 | 0.0116 | 0.0165 | 0.0215 | 65% |
| Cl–O | 3.154 | 1 | 0.0054 | 0.0062 | 0.0086 | 0.0116 | 0.0164 | 0.0215 | 55% |
| Cl–O | 3.157 | 1 | 0.0054 | 0.0062 | 0.0086 | 0.0116 | 0.0165 | 0.0215 | 54% |
| Cl–O | 3.173 | 1 | 0.0048 | 0.0057 | 0.0082 | 0.0111 | 0.0157 | 0.0205 | 50% |
| Cl–O | 3.188 | 1 | 0.0048 | 0.0057 | 0.0082 | 0.0111 | 0.0158 | 0.0206 | 50% |
| Cl–O | 3.198 | 1 | 0.0048 | 0.0057 | 0.0082 | 0.0111 | 0.0157 | 0.0205 | 51% |
| Cl–O | 3.205 | 1 | 0.0048 | 0.0057 | 0.0081 | 0.0110 | 0.0156 | 0.0203 | 53% |
| Cr–O | 1.843 | 1 | 0.0023 | 0.0023 | 0.0024 | 0.0026 | 0.0031 | 0.0038 | 88% |
| Cr–O | 1.844 | 1 | 0.0023 | 0.0023 | 0.0024 | 0.0026 | 0.0032 | 0.0038 | 88% |
| Cr–O | 1.851 | 1 | 0.0023 | 0.0023 | 0.0024 | 0.0027 | 0.0033 | 0.0039 | 87% |
| Cr–O | 1.856 | 1 | 0.0023 | 0.0023 | 0.0024 | 0.0027 | 0.0033 | 0.0040 | 86% |
| Na–Cl | 2.765 | 1 | 0.0067 | 0.0084 | 0.0130 | 0.0184 | 0.0268 | 0.0354 | 56% |
| Na–Cl | 2.768 | 1 | 0.0069 | 0.0087 | 0.0136 | 0.0192 | 0.0280 | 0.0370 | 57% |
| Na–Cl | 2.805 | 1 | 0.0071 | 0.0094 | 0.0152 | 0.0217 | 0.0317 | 0.0419 | 48% |
| Na–Cl | 2.808 | 1 | 0.0070 | 0.0093 | 0.0149 | 0.0212 | 0.0310 | 0.0409 | 47% |
| Na–Cl | 2.820 | 1 | 0.0076 | 0.0103 | 0.0167 | 0.0240 | 0.0352 | 0.0465 | 45% |
| Na–Cl | 2.838 | 1 | 0.0081 | 0.0114 | 0.0190 | 0.0274 | 0.0403 | 0.0533 | 43% |
| Na–Cl | 2.867 | 1 | 0.0085 | 0.0123 | 0.0208 | 0.0301 | 0.0443 | 0.0587 | 40% |
| Na–Cl | 2.875 | 1 | 0.0085 | 0.0124 | 0.0210 | 0.0303 | 0.0447 | 0.0592 | 39% |
| Cr–Cl | 2.301 | 1 | 0.0024 | 0.0025 | 0.0029 | 0.0037 | 0.0051 | 0.0065 | 86% |
| Cr–Cl | 2.313 | 1 | 0.0024 | 0.0025 | 0.0030 | 0.0038 | 0.0052 | 0.0067 | 85% |
| Cr–Cl | 2.321 | 1 | 0.0025 | 0.0026 | 0.0031 | 0.0039 | 0.0054 | 0.0070 | 85% |
| Cr–Cl | 2.322 | 1 | 0.0025 | 0.0025 | 0.0031 | 0.0039 | 0.0054 | 0.0069 | 84% |
| Cr–Cl | 2.328 | 1 | 0.0025 | 0.0025 | 0.0031 | 0.0039 | 0.0054 | 0.0070 | 83% |
| Cr–Cl | 2.332 | 1 | 0.0025 | 0.0026 | 0.0032 | 0.0041 | 0.0056 | 0.0072 | 84% |
| Cr–Cl | 2.336 | 1 | 0.0025 | 0.0026 | 0.0032 | 0.0041 | 0.0057 | 0.0073 | 84% |
| Cr–Cl | 2.337 | 1 | 0.0025 | 0.0026 | 0.0032 | 0.0041 | 0.0057 | 0.0073 | 82% |
| Cr–Cl | 2.344 | 1 | 0.0026 | 0.0027 | 0.0033 | 0.0043 | 0.0059 | 0.0076 | 84% |
| Cr–Cl | 2.347 | 1 | 0.0026 | 0.0027 | 0.0034 | 0.0043 | 0.0060 | 0.0077 | 83% |
| Cr–Cl | 2.348 | 1 | 0.0026 | 0.0027 | 0.0033 | 0.0042 | 0.0058 | 0.0076 | 83% |
| Cr–Cl | 2.350 | 1 | 0.0026 | 0.0027 | 0.0034 | 0.0043 | 0.0060 | 0.0078 | 82% |
| Cr–Cl | 2.352 | 1 | 0.0026 | 0.0027 | 0.0034 | 0.0043 | 0.0060 | 0.0077 | 84% |
| Cr–Cl | 2.359 | 1 | 0.0026 | 0.0028 | 0.0034 | 0.0044 | 0.0062 | 0.0080 | 82% |
| Cr–Cl | 2.359 | 1 | 0.0027 | 0.0028 | 0.0035 | 0.0046 | 0.0064 | 0.0082 | 82% |
| Cr–Cl | 2.360 | 1 | 0.0027 | 0.0028 | 0.0036 | 0.0046 | 0.0065 | 0.0084 | 81% |
| Cr–Cl | 2.363 | 1 | 0.0027 | 0.0028 | 0.0035 | 0.0046 | 0.0063 | 0.0082 | 81% |
| Cr–Cl | 2.366 | 1 | 0.0027 | 0.0029 | 0.0036 | 0.0047 | 0.0066 | 0.0085 | 81% |
| Cr–Cl | 2.369 | 1 | 0.0028 | 0.0029 | 0.0036 | 0.0048 | 0.0066 | 0.0086 | 80% |
| Cr–Cl | 2.369 | 1 | 0.0027 | 0.0029 | 0.0036 | 0.0047 | 0.0066 | 0.0085 | 81% |
| Cr–Cl | 2.371 | 1 | 0.0028 | 0.0029 | 0.0038 | 0.0049 | 0.0069 | 0.0089 | 81% |
| Cr–Cl | 2.373 | 1 | 0.0027 | 0.0029 | 0.0036 | 0.0047 | 0.0065 | 0.0085 | 82% |
| Cr–Cl | 2.376 | 1 | 0.0029 | 0.0030 | 0.0039 | 0.0051 | 0.0072 | 0.0093 | 80% |
| Cr–Cl | 2.378 | 1 | 0.0027 | 0.0029 | 0.0036 | 0.0047 | 0.0066 | 0.0085 | 82% |
| Cr–Cl | 2.382 | 1 | 0.0028 | 0.0029 | 0.0037 | 0.0048 | 0.0067 | 0.0087 | 79% |
| Cr–Cl | 2.385 | 1 | 0.0029 | 0.0030 | 0.0039 | 0.0052 | 0.0073 | 0.0094 | 79% |
| Cr–Cl | 2.386 | 1 | 0.0028 | 0.0029 | 0.0038 | 0.0049 | 0.0069 | 0.0090 | 78% |
| Cr–Cl | 2.386 | 1 | 0.0028 | 0.0030 | 0.0038 | 0.0050 | 0.0069 | 0.0090 | 79% |
| Cr–Cl | 2.418 | 1 | 0.0029 | 0.0031 | 0.0041 | 0.0055 | 0.0077 | 0.0100 | 76% |
| Cr–Cl | 2.447 | 1 | 0.0031 | 0.0033 | 0.0045 | 0.0060 | 0.0085 | 0.0111 | 74% |
| Cr–Cl | 2.464 | 1 | 0.0032 | 0.0035 | 0.0047 | 0.0063 | 0.0090 | 0.0118 | 73% |
| Cr–Cl | 2.469 | 1 | 0.0032 | 0.0035 | 0.0048 | 0.0064 | 0.0091 | 0.0120 | 73% |

Where a shell is narrow, a measurement sees its thermal σ² and the static variance of its lengths added together. By kind, and split at any gap of over 0.2 Å, these are:

| Pair | Contacts in the primitive cell | Mean length (Å) | Static variance (Å²) | Thermal σ² at 20 K (Å²) | At 300 K | Range of lengths (Å) | Range of σ² at 300 K |
| --- | --- | --- | --- | --- | --- | --- | --- |
| Na–O | 2 | 2.204 | 0.0000 | 0.0048 | 0.0080 | 2.203 to 2.204 | 0.0080 to 0.0080 |
| Cl–O from 2.81 Å | 2 | 2.817 | 0.0000 | 0.0038 | 0.0059 | 2.813 to 2.820 | 0.0059 to 0.0060 |
| Cl–O from 3.08 Å | 12 | 3.139 | 0.0019 | 0.0052 | 0.0113 | 3.076 to 3.205 | 0.0109 to 0.0117 |
| Cr–O | 4 | 1.849 | 0.0000 | 0.0023 | 0.0026 | 1.843 to 1.856 | 0.0026 to 0.0027 |
| Na–Cl | 8 | 2.818 | 0.0015 | 0.0075 | 0.0240 | 2.765 to 2.875 | 0.0184 to 0.0303 |
| Cr–Cl | 32 | 2.366 | 0.0015 | 0.0027 | 0.0047 | 2.301 to 2.469 | 0.0037 to 0.0064 |

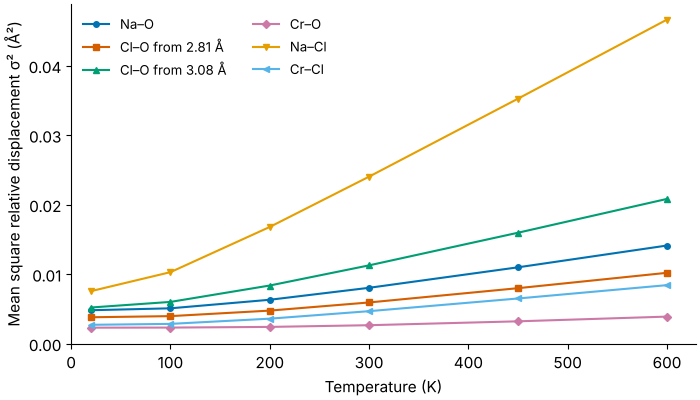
The mean σ² of each kind of near contact in S39. A stiff bond has a small value that rises slowly.

#### Pair distribution

Every pair within 13.5 Å adds a Gaussian of variance σ² at its distance. With ρᵢⱼ(r) the pairs of two elements per Å and per atom, each counted from both of its atoms, ρ the atoms per Å³ and w an element's weight, G(r) = Σ wᵢ·wⱼ·ρᵢⱼ(r)/(⟨w⟩²·r) − 4πr·ρ. Here ρ = 1/20.678. For X-rays w is taken as the atomic number, and for neutrons it is the natural element's scattering length in pymatgen's table. At 300 K, in 1/Å²:

| r (Å) | X-rays | neutrons |
| --- | --- | --- |
| 1.20 | −0.73 | −0.73 |
| 1.30 | −0.79 | −0.79 |
| 1.40 | −0.85 | −0.85 |
| 1.50 | −0.91 | −0.91 |
| 1.60 | −0.97 | −0.97 |
| 1.70 | −1.02 | −1.02 |
| 1.80 | −0.56 | −0.77 |
| 1.90 | −0.68 | −0.87 |
| 2.00 | −1.20 | −1.20 |
| 2.10 | −1.22 | −1.21 |
| 2.20 | −0.58 | −0.91 |
| 2.30 | 4.20 | 1.26 |
| 2.40 | 4.66 | 1.41 |
| 2.50 | −0.01 | −0.79 |
| 2.60 | −1.28 | −1.35 |
| 2.70 | −1.32 | −1.26 |
| 2.80 | −1.23 | −1.06 |
| 2.90 | −1.32 | −1.18 |
| 3.00 | −0.86 | −0.82 |
| 3.10 | −0.01 | 0.76 |
| 3.20 | 0.76 | 2.80 |
| 3.30 | 1.52 | 3.78 |
| 3.40 | 2.05 | 3.66 |
| 3.50 | 1.76 | 2.56 |
| 3.60 | 0.72 | 1.24 |
| 3.70 | −0.33 | 0.33 |
| 3.80 | −0.81 | −0.19 |
| 3.90 | −0.85 | −0.52 |
| 4.00 | −0.66 | −0.74 |
| 4.10 | −0.35 | −0.86 |
| 4.20 | −0.04 | −0.81 |
| 4.30 | −0.28 | −0.99 |
| 4.40 | −1.12 | −1.60 |
| 4.50 | −1.76 | −1.90 |
| 4.60 | −1.49 | −1.13 |
| 4.70 | −0.78 | −0.11 |
| 4.80 | −0.72 | −0.57 |
| 4.90 | −0.45 | −0.83 |
| 5.00 | −0.09 | −0.67 |
| 5.10 | −0.05 | −0.69 |
| 5.20 | 0.05 | −0.73 |
| 5.30 | 0.43 | −0.61 |
| 5.40 | 0.44 | −0.60 |
| 5.50 | −0.05 | −0.67 |
| 5.60 | −0.21 | −0.24 |
| 5.70 | 0.57 | 1.05 |
| 5.80 | 1.84 | 2.65 |
| 5.90 | 2.42 | 3.36 |
| 6.00 | 1.90 | 2.71 |
| 6.10 | 0.55 | 1.23 |
| 6.20 | −0.93 | −0.29 |
| 6.30 | −1.81 | −1.27 |
| 6.40 | −1.96 | −1.52 |
| 6.50 | −1.42 | −1.06 |
| 6.60 | −0.27 | −0.08 |
| 6.70 | 1.09 | 0.95 |
| 6.80 | 2.03 | 1.58 |
| 6.90 | 2.23 | 1.61 |
| 7.00 | 1.89 | 1.15 |
| 7.10 | 1.22 | 0.40 |
| 7.20 | 0.37 | −0.38 |
| 7.30 | −0.36 | −0.94 |
| 7.40 | −0.80 | −1.14 |
| 7.50 | −1.16 | −1.21 |
| 7.60 | −1.54 | −1.36 |
| 7.70 | −1.74 | −1.48 |
| 7.80 | −1.70 | −1.48 |
| 7.90 | −1.50 | −1.37 |
| 8.00 | −1.15 | −1.13 |

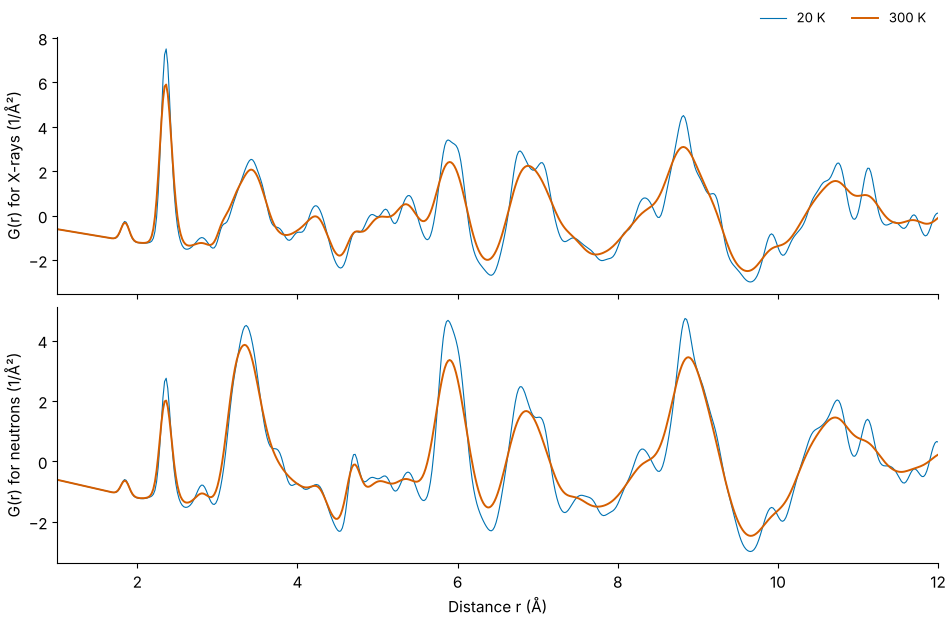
The reduced pair distribution function of S39 at 20 and 300 K, weighted for X-rays and for neutrons. The peaks' widths come from harmonic vibration alone, with no instrument's blur.

#### Kinetic energies and isotopes

An atom's kinetic energy K is half of its share of every mode's energy, and its mean force constant is its mass times its mean square angular frequency. K exceeds the classical 3kT/2 by an amount that, when hot, goes as the force constant over the mass, so among one element's sites the stiffest draws the heavy isotopes most. Modes too soft to count elsewhere are given their classical energy here. For a nominal isotope one unit heavier than the element's mean mass m, whether or not it has one, ln β = (K/kT − 3/2)/(m + 1), to first order in the mass. For the first site below at 300 K that is (54.443/25.852 − 1.5)/(16.00 + 1) = 35.65×10⁻³. Between two phases at equilibrium the difference of their 1000 ln β is the vibrational part of the fractionation, per thousand. In the heaviest elements the nucleus's size matters more.

| Element | Atoms | Nearest neighbour (Å) | K at 20 K (meV) | K at 300 K | K at 600 K | Force constant (N/m) | 1000 ln β at 300 K | At 600 K |
| --- | --- | --- | --- | --- | --- | --- | --- | --- |
| O | 1 | 1.844 | 41.447 | 54.443 | 86.079 | 223 | 35.65 | 9.70 |
| O | 1 | 1.843 | 41.523 | 54.506 | 86.117 | 224 | 35.79 | 9.74 |
| Na | 1 | 2.204 | 14.148 | 40.817 | 78.593 | 38 | 3.29 | 0.84 |
| Na | 1 | 2.203 | 13.965 | 40.783 | 78.575 | 37 | 3.23 | 0.82 |
| Cl | 1 | 2.373 | 18.711 | 42.208 | 79.306 | 99 | 3.64 | 0.93 |
| Cl | 1 | 2.369 | 18.569 | 42.068 | 79.231 | 95 | 3.49 | 0.89 |
| Cl | 1 | 2.363 | 18.593 | 42.196 | 79.300 | 99 | 3.63 | 0.93 |
| Cl | 1 | 2.337 | 19.316 | 42.493 | 79.456 | 108 | 3.94 | 1.01 |
| Cl | 1 | 2.369 | 18.682 | 42.099 | 79.247 | 96 | 3.52 | 0.90 |
| Cl | 1 | 2.322 | 19.309 | 42.494 | 79.456 | 108 | 3.94 | 1.01 |
| Cl | 1 | 2.301 | 18.623 | 42.237 | 79.323 | 100 | 3.67 | 0.94 |
| Cl | 1 | 2.366 | 18.765 | 42.237 | 79.321 | 100 | 3.67 | 0.94 |
| Cl | 1 | 2.376 | 18.115 | 41.978 | 79.186 | 92 | 3.40 | 0.86 |
| Cl | 1 | 2.385 | 18.477 | 42.111 | 79.255 | 96 | 3.54 | 0.90 |
| Cl | 1 | 2.328 | 19.515 | 42.598 | 79.512 | 111 | 4.05 | 1.04 |
| Cl | 1 | 2.321 | 19.695 | 42.630 | 79.527 | 112 | 4.09 | 1.05 |
| Cl | 1 | 2.332 | 19.650 | 42.618 | 79.521 | 111 | 4.08 | 1.04 |
| Cl | 1 | 2.347 | 19.119 | 42.392 | 79.402 | 105 | 3.84 | 0.98 |
| Cl | 1 | 2.313 | 19.751 | 42.678 | 79.553 | 113 | 4.14 | 1.06 |
| Cl | 1 | 2.352 | 19.149 | 42.379 | 79.394 | 104 | 3.82 | 0.98 |
| Cr | 1 | 2.313 | 23.914 | 44.434 | 80.474 | 243 | 4.13 | 1.06 |
| Cr | 1 | 2.301 | 23.926 | 44.447 | 80.482 | 244 | 4.14 | 1.07 |
| Cr | 1 | 1.844 | 24.299 | 44.832 | 80.719 | 265 | 4.42 | 1.15 |
| Cr | 1 | 1.851 | 24.357 | 44.835 | 80.718 | 265 | 4.42 | 1.15 |
| Cr | 1 | 1.856 | 24.393 | 44.830 | 80.713 | 264 | 4.42 | 1.15 |
| Cr | 1 | 1.843 | 24.457 | 44.917 | 80.766 | 269 | 4.48 | 1.17 |

### Limits

As a test, six supercells were drawn from the harmonic phonons' own distribution of displacements, with zero-point motion. This is the rms force that the harmonic constants miss in them, as a share of the whole, at the first of 100, 300 and 600 K where it passes 40%. A large share need not shift an element's mean frequency much.

| T (K) | All atoms of S39 | O | Na | Cl | Cr |
| --- | --- | --- | --- | --- | --- |
| 600 | 31% | 29% | 57% | 30% | 29% |

The motion is harmonic, so the peaks are symmetric. These values have no error bar of their own. The potential has no spins, so magnetic order, its heat capacity and its coupling to the lattice are left out. For Na in S39 57% of the rms force isn't harmonic at 600 K, so that element's motion is rough from there. No separate long-range electric term is added to the phonons, so the splitting of longitudinal from transverse optical modes is missing at Γ and rough near it. A shell ends at the widest gap in its distances that begins within 1.35 times the shortest. For loose contacts a small change of structure can move that end far, so their counts and means can't be compared between polymorphs. The Cl–O contacts stop at 3.205 Å, and the next is at 3.950 Å.
